# Simulated properties of NaZn6Cu6Ag5I24, polymorph S764

The nominal charges in NaZn6Cu6Ag5I24 are Na +1, Zn +2, Cu +1, Ag +1 and I -1. A structure search gave the polymorphs and their orderings their names. “The learned potential” is the interatomic potential of that search. These logs supplement a report on the compound, whose other calculations supply the inputs that aren't derived here.

S764, an ordered state, as relaxed in r²SCAN+rVV10 with no U, in fractional coordinates:
P1; a 10.245, b 11.273, c 13.550, α 80.5, β 88.1, γ 63.9
Na 0.828 0.389 0.090
Zn 0.448 0.778 0.210
Zn 0.546 0.732 0.756
Zn 0.118 0.447 0.545
Zn 0.230 0.402 0.092
Zn 0.788 0.106 0.875
Zn 0.881 0.060 0.430
Cu 0.204 0.775 0.960
Cu 0.969 0.400 0.842
Cu 0.860 0.451 0.302
Cu 0.633 0.057 0.181
Cu 0.532 0.113 0.626
Cu 0.302 0.727 0.510
Ag 0.405 0.051 0.929
Ag 0.064 0.733 0.265
Ag 0.279 0.119 0.374
Ag 0.729 0.391 0.602
Ag 0.941 0.784 0.703
I 0.525 0.192 0.796
I 0.936 0.845 0.899
I 0.310 0.902 0.828
I 0.659 0.857 0.625
I 0.742 0.591 0.899
I 0.467 0.581 0.669
I 0.113 0.503 0.725
I 0.925 0.225 0.763
I 0.186 0.866 0.129
I 0.595 0.517 0.238
I 0.985 0.563 0.168
I 0.352 0.521 0.973
I 0.411 0.249 0.244
I 0.146 0.254 0.001
I 0.762 0.165 0.055
I 0.590 0.888 0.095
I 0.854 0.531 0.470
I 0.261 0.185 0.568
I 0.645 0.235 0.497
I 0.992 0.192 0.301
I 0.076 0.917 0.574
I 0.803 0.913 0.339
I 0.435 0.838 0.390
I 0.256 0.558 0.426
Na has 6 I at 3.01–3.32 Å; Zn has 4 I at 2.56–2.67 Å; Cu has 4 I at 2.56–2.66 Å; Ag has 4 I at 2.80–2.90 Å.
By those neighbours, no two Na share an anion; no two Zn share an anion; no two Cu share an anion; no two Ag share an anion. All the bonds between cations and anions together form a three-dimensional network.

A calculation below may use another cell or other axes, or relax the structure again.

## Thermal expansion and heat capacity of polymorph S764

The phonons here are calculated in the learned interatomic potential that was used for the structure search.

A harmonic crystal doesn't expand. A real one does because its frequencies change with strain, so that straining it can lower the phonons' free energy at the cost of some elastic energy. Two routes are taken. The first expands to first order about the static structure, which gives every direction. The second finds the least of the free energy over several volumes, which also gives the bulk modulus against temperature, but it keeps the static shape of the cell at each volume. Neither includes the change of frequency that the phonons' own amplitudes bring.

### Polymorph S764

The structure (P1, 42 atoms) was taken from DFT and relaxed again in the learned potential, since phonons need a structure at rest in the forces that are used. Its volume went from 32.955 to 32.631 Å³ per atom, a change of −1.0%, and the furthest that an atom moved within the cell was 0.090 Å. The conventional cell is then a = 10.201, b = 11.242 and c = 13.511 Å, with α = 80.4°, β = 88.0° and γ = 63.9°.

The force constants come from moving each of the 42 atoms of the primitive cell by ±0.02 Å along three axes, in a supercell of 210 atoms whose shortest repeat is 18.5 Å. On a mesh of 8×8×6 wave vectors, which avoids Γ, the frequencies reach 6.16 THz and average 2.86 THz. The lowest is 0.09 THz, so none is imaginary.

The mesh's modes are spread as follows, per atom of the crystal. Each mode is divided among the elements by their shares of its kinetic energy.

| Frequency (THz) | All | Na | Cu | Zn | Ag | I |
| --- | --- | --- | --- | --- | --- | --- |
| 0.00 to 0.21 | 0.0011 | 0.0000 | 0.0001 | 0.0001 | 0.0001 | 0.0008 |
| 0.21 to 0.41 | 0.0105 | 0.0001 | 0.0009 | 0.0009 | 0.0014 | 0.0072 |
| 0.41 to 0.62 | 0.0375 | 0.0004 | 0.0032 | 0.0030 | 0.0060 | 0.0249 |
| 0.62 to 0.82 | 0.1256 | 0.0014 | 0.0099 | 0.0079 | 0.0284 | 0.0779 |
| 0.82 to 1.03 | 0.2259 | 0.0012 | 0.0229 | 0.0109 | 0.0544 | 0.1365 |
| 1.03 to 1.23 | 0.2444 | 0.0011 | 0.0357 | 0.0114 | 0.0488 | 0.1474 |
| 1.23 to 1.44 | 0.1973 | 0.0010 | 0.0365 | 0.0126 | 0.0284 | 0.1187 |
| 1.44 to 1.64 | 0.1595 | 0.0014 | 0.0145 | 0.0251 | 0.0129 | 0.1055 |
| 1.64 to 1.85 | 0.2060 | 0.0016 | 0.0241 | 0.0340 | 0.0106 | 0.1357 |
| 1.85 to 2.05 | 0.1017 | 0.0010 | 0.0103 | 0.0153 | 0.0042 | 0.0708 |
| 2.26 to 2.47 | 0.0072 | 0.0000 | 0.0003 | 0.0001 | 0.0004 | 0.0064 |
| 2.47 to 2.67 | 0.0630 | 0.0004 | 0.0045 | 0.0018 | 0.0047 | 0.0516 |
| 2.67 to 2.88 | 0.0732 | 0.0009 | 0.0049 | 0.0024 | 0.0080 | 0.0570 |
| 2.88 to 3.08 | 0.0941 | 0.0010 | 0.0066 | 0.0032 | 0.0119 | 0.0715 |
| 3.08 to 3.29 | 0.1353 | 0.0029 | 0.0143 | 0.0027 | 0.0272 | 0.0882 |
| 3.29 to 3.49 | 0.1901 | 0.0067 | 0.0273 | 0.0026 | 0.0455 | 0.1081 |
| 3.49 to 3.70 | 0.1886 | 0.0029 | 0.0413 | 0.0016 | 0.0350 | 0.1078 |
| 3.70 to 3.90 | 0.1529 | 0.0032 | 0.0296 | 0.0012 | 0.0218 | 0.0971 |
| 3.90 to 4.11 | 0.0956 | 0.0025 | 0.0242 | 0.0007 | 0.0050 | 0.0633 |
| 4.11 to 4.31 | 0.0714 | 0.0014 | 0.0291 | 0.0006 | 0.0011 | 0.0392 |
| 4.31 to 4.52 | 0.0714 | 0.0009 | 0.0415 | 0.0004 | 0.0002 | 0.0284 |
| 4.52 to 4.72 | 0.0750 | 0.0021 | 0.0411 | 0.0034 | 0.0001 | 0.0283 |
| 4.72 to 4.93 | 0.0202 | 0.0006 | 0.0017 | 0.0109 | 0.0001 | 0.0069 |
| 4.93 to 5.14 | 0.0238 | 0.0013 | 0.0002 | 0.0145 | 0.0000 | 0.0078 |
| 5.14 to 5.34 | 0.1181 | 0.0186 | 0.0017 | 0.0637 | 0.0002 | 0.0339 |
| 5.34 to 5.55 | 0.1528 | 0.0131 | 0.0015 | 0.0914 | 0.0003 | 0.0465 |
| 5.55 to 5.75 | 0.0897 | 0.0026 | 0.0004 | 0.0593 | 0.0002 | 0.0271 |
| 5.75 to 5.96 | 0.0441 | 0.0010 | 0.0002 | 0.0299 | 0.0001 | 0.0130 |
| 5.96 to 6.16 | 0.0239 | 0.0001 | 0.0001 | 0.0168 | 0.0000 | 0.0070 |

#### Heat capacity and entropy

With x = hν/kT, a mode adds k·x²eˣ/(eˣ − 1)² to the heat capacity, k[x/(eˣ − 1) − ln(1 − e⁻ˣ)] to the entropy, and hν/2 + kT ln(1 − e⁻ˣ) to the free energy. These are averaged over the mesh, and given per atom. The mean square frequency is 10.75 THz², which corresponds to a Debye temperature of (h/k)·√(5⟨ν²⟩/3) = 203 K.

| T (K) | Free energy (meV) | Energy (meV) | Entropy (k) | Cv (k) | Cv (J/(g K)) |
| --- | --- | --- | --- | --- | --- |
| 0 | 17.75 | 17.75 | 0.0000 | 0.0000 | 0.0000 |
| 30 | 17.12 | 18.94 | 0.7037 | 1.0882 | 0.0867 |
| 40 | 16.36 | 20.03 | 1.0655 | 1.4348 | 0.1144 |
| 50 | 15.29 | 21.40 | 1.4180 | 1.7256 | 0.1375 |
| 75 | 11.34 | 25.70 | 2.2217 | 2.2239 | 0.1772 |
| 100 | 5.80 | 30.82 | 2.9030 | 2.4986 | 0.1991 |
| 125 | −1.09 | 36.39 | 3.4789 | 2.6554 | 0.2116 |
| 150 | −9.13 | 42.22 | 3.9721 | 2.7507 | 0.2192 |
| 200 | −28.05 | 54.32 | 4.7795 | 2.8537 | 0.2274 |
| 250 | −50.08 | 66.74 | 5.4223 | 2.9044 | 0.2315 |
| 300 | −74.62 | 79.32 | 5.9546 | 2.9328 | 0.2337 |
| 350 | −101.28 | 91.99 | 6.4081 | 2.9503 | 0.2351 |
| 400 | −129.76 | 104.73 | 6.8028 | 2.9617 | 0.2360 |
| 450 | −159.84 | 117.51 | 7.1522 | 2.9697 | 0.2367 |
| 500 | −191.34 | 130.32 | 7.4653 | 2.9753 | 0.2371 |
| 600 | −258.08 | 155.99 | 8.0085 | 2.9828 | 0.2377 |
| 700 | −329.13 | 181.72 | 8.4687 | 2.9873 | 0.2381 |
| 800 | −403.86 | 207.47 | 8.8678 | 2.9902 | 0.2383 |
| 900 | −481.83 | 233.25 | 9.2201 | 2.9923 | 0.2385 |
| 1000 | −562.66 | 259.04 | 9.5355 | 2.9937 | 0.2386 |

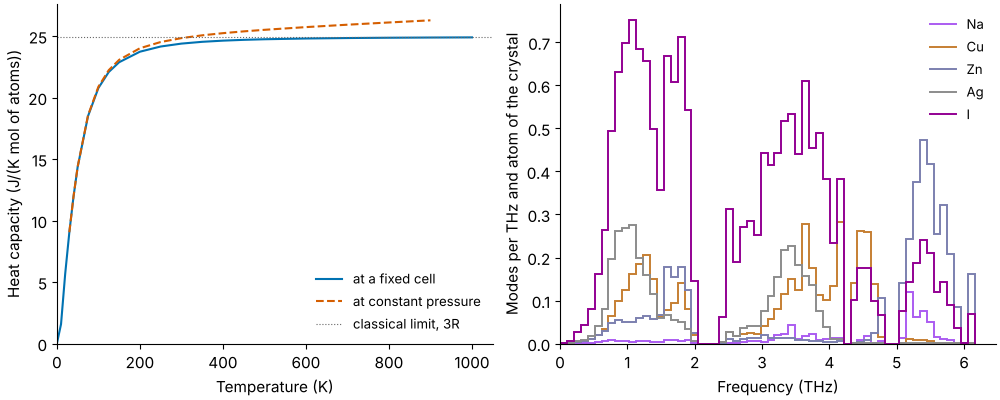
The lattice's heat capacity in S764 (left), and the density of the phonons from which it comes, divided among the elements by their shares of each mode's kinetic energy (right). The curve at constant pressure ends before the strain from warming passes 1.7% in the mean or 3% in one direction.

#### Stiffness

The cell was strained by ±0.6% in each of the six Voigt directions, with shears as engineering strains, and its atoms were relaxed each time. x, y and z are the Cartesian axes in which the conventional cell's unit vectors are a = (1.000, 0.000, 0.000), b = (0.440, 0.898, 0.000), c = (0.035, 0.169, 0.985). Stresses are in GPa, and positive in tension.

| Strain | xx | yy | zz | yz | xz | xy | Energy (meV/atom) | Largest shift (Å) |
| --- | --- | --- | --- | --- | --- | --- | --- | --- |
| +xx | 0.181 | 0.094 | 0.097 | −0.008 | −0.007 | 0.006 | 0.113 | 0.014 |
| −xx | −0.188 | −0.100 | −0.103 | 0.008 | 0.009 | −0.007 | 0.116 | 0.014 |
| +yy | 0.094 | 0.185 | 0.085 | 0.001 | 0.005 | −0.006 | 0.115 | 0.021 |
| −yy | −0.100 | −0.191 | −0.091 | −0.002 | −0.005 | 0.006 | 0.118 | 0.019 |
| +zz | 0.097 | 0.086 | 0.185 | −0.002 | −0.004 | 0.007 | 0.115 | 0.013 |
| −zz | −0.103 | −0.091 | −0.192 | 0.003 | 0.004 | −0.007 | 0.118 | 0.012 |
| +yz | −0.008 | 0.001 | −0.003 | 0.053 | 0.009 | −0.004 | 0.034 | 0.010 |
| −yz | 0.008 | −0.002 | 0.002 | −0.054 | −0.009 | 0.004 | 0.035 | 0.010 |
| +xz | −0.008 | 0.005 | −0.005 | 0.009 | 0.066 | −0.010 | 0.042 | 0.012 |
| −xz | 0.007 | −0.006 | 0.003 | −0.009 | −0.066 | 0.010 | 0.042 | 0.012 |
| +xy | 0.006 | −0.007 | 0.007 | −0.004 | −0.010 | 0.057 | 0.037 | 0.013 |
| −xy | −0.006 | 0.006 | −0.007 | 0.004 | 0.010 | −0.057 | 0.036 | 0.013 |

Each column of the stiffness is the difference between two such stresses over 0.012. So C₁₁ = (0.181 − (−0.188))/0.012 = 30.8 GPa. Making the matrix symmetric and giving it the relaxed structure's symmetry changes no entry by more than 0.1 GPa.

| C (GPa) | xx | yy | zz | yz | xz | xy |
| --- | --- | --- | --- | --- | --- | --- |
| xx | 30.8 | 16.1 | 16.7 | −1.3 | −1.3 | 1.0 |
| yy | 16.1 | 31.4 | 14.7 | 0.2 | 0.9 | −1.0 |
| zz | 16.7 | 14.7 | 31.4 | −0.5 | −0.6 | 1.2 |
| yz | −1.3 | 0.2 | −0.5 | 8.9 | 1.5 | −0.6 |
| xz | −1.3 | 0.9 | −0.6 | 1.5 | 11.0 | −1.6 |
| xy | 1.0 | −1.0 | 1.2 | −0.6 | −1.6 | 9.5 |

Its least eigenvalue is 8.0 GPa, so it resists every strain. Its inverse is the compliance S, and one over the sum of S's upper left nine entries is the static bulk modulus under even pressure, 20.9 GPa.

#### Grüneisen parameters

The force constants were calculated again in each of the twelve strained cells. A mode with eigenvector e and angular frequency ω then has γᵢ = −⟨e|∂D/∂εᵢ|e⟩/(2ω²) = −∂ln ω/∂εᵢ, where D is the dynamical matrix, and its volume parameter is the mean of γ along x, y and z. The optical modes at Γ are these. Modes within 0.005 THz share their mean. No separate long-range electric term is added to the phonons, so the splitting of longitudinal from transverse optical modes is missing at Γ and rough near it.

| Mode | THz | Mostly | γ xx | γ yy | γ zz | γ volume |
| --- | --- | --- | --- | --- | --- | --- |
| 4 | 0.76 | I 66% | −0.14 | 1.30 | 0.06 | 0.41 |
| 5 | 0.79 | I 65% | 0.39 | 0.59 | 0.35 | 0.44 |
| 6 | 0.79 | I 56% | −0.74 | −0.15 | 0.01 | −0.29 |
| 7 | 0.80 | I 64% | 1.35 | 0.33 | 0.96 | 0.88 |
| 8 | 0.83 | I 56% | 0.05 | 0.17 | 0.21 | 0.14 |
| 9 | 0.84 | I 59% | −0.10 | 0.33 | 0.33 | 0.18 |
| 10 | 0.87 | I 63% | 0.83 | 0.28 | 1.23 | 0.78 |
| 11 | 0.89 | I 66% | 0.42 | 0.31 | 0.65 | 0.46 |
| 12 | 0.91 | I 57% | −0.47 | 0.31 | 0.11 | −0.02 |
| 13 | 0.93 | I 54% | 0.17 | 0.03 | 0.44 | 0.21 |
| 14 | 0.97 | I 62% | 1.35 | 0.54 | 1.07 | 0.99 |
| 15 | 1.00 | I 66% | 0.98 | 0.64 | 1.11 | 0.91 |
| 16 | 1.01 | I 59% | 0.94 | 1.42 | 0.72 | 1.03 |
| 17 | 1.04 | I 63% | 0.77 | 1.26 | 0.39 | 0.81 |
| 18 | 1.05 | I 61% | 0.30 | 1.19 | 0.75 | 0.75 |
| 19 | 1.07 | I 57% | 0.58 | 0.80 | 0.79 | 0.72 |
| 20 | 1.10 | I 58% | 0.57 | 1.09 | 0.74 | 0.80 |
| 21 | 1.11 | I 54% | 0.77 | 1.23 | 0.57 | 0.86 |
| 22 | 1.14 | I 57% | 0.57 | 0.82 | 0.69 | 0.69 |
| 23 | 1.15 | I 60% | 0.56 | 1.33 | 0.94 | 0.94 |
| 24 | 1.17 | I 61% | 0.72 | 0.43 | 0.59 | 0.58 |
| 25 | 1.19 | I 58% | 0.36 | 0.32 | 0.39 | 0.36 |
| 26 | 1.23 | I 59% | 0.54 | 1.00 | 0.79 | 0.78 |
| 27 | 1.24 | I 53% | 0.43 | 0.48 | 0.52 | 0.48 |
| 28 | 1.27 | I 59% | 0.81 | 1.43 | 1.06 | 1.10 |
| 29 | 1.27 | I 59% | 0.20 | 0.67 | 0.65 | 0.51 |
| 30 | 1.29 | I 58% | 0.43 | 0.44 | 0.67 | 0.51 |
| 31 | 1.31 | I 57% | 0.75 | 0.68 | 0.92 | 0.78 |
| 32 | 1.34 | I 67% | 0.86 | 1.67 | 0.85 | 1.13 |
| 33 | 1.38 | I 60% | 0.73 | 0.28 | 0.85 | 0.62 |
| 34 | 1.41 | I 56% | 0.71 | 0.87 | 1.02 | 0.87 |
| 35 | 1.43 | I 61% | 1.00 | 1.09 | 1.15 | 1.08 |
| 36 | 1.45 | I 65% | 0.94 | 1.21 | 1.41 | 1.19 |
| 37 | 1.48 | I 63% | 0.75 | 0.50 | 0.83 | 0.69 |
| 38 | 1.55 | I 63% | 0.70 | 0.49 | 0.90 | 0.70 |
| 39 | 1.57 | I 65% | 0.52 | 0.74 | 0.88 | 0.71 |
| 40 | 1.59 | I 62% | 0.57 | 0.58 | 0.71 | 0.62 |
| 41 | 1.62 | I 66% | 0.55 | 0.41 | 0.67 | 0.54 |
| 42 | 1.64 | I 69% | 0.99 | 0.70 | 0.62 | 0.77 |
| 43 | 1.65 | I 69% | 0.84 | 0.86 | 0.84 | 0.85 |
| 44 | 1.67 | I 74% | 1.12 | 1.13 | 1.10 | 1.12 |
| 45 | 1.68 | I 67% | 0.68 | 0.60 | 0.60 | 0.63 |
| 46 | 1.72 | I 66% | 0.71 | 0.81 | 0.80 | 0.77 |
| 47 | 1.72 | I 73% | 0.71 | 0.81 | 0.80 | 0.77 |
| 48 | 1.77 | I 70% | 0.98 | 0.88 | 0.57 | 0.81 |
| 49 | 1.81 | I 71% | 0.98 | 0.86 | 0.80 | 0.88 |
| 50 | 1.83 | I 66% | 0.91 | 0.68 | 1.02 | 0.87 |
| 51 | 1.85 | I 66% | 1.20 | 0.80 | 1.16 | 1.05 |
| 52 | 1.86 | I 62% | 0.64 | 0.90 | 1.19 | 0.91 |
| 53 | 1.88 | I 62% | 0.71 | 0.80 | 0.26 | 0.59 |
| 54 | 1.91 | I 74% | 1.59 | 1.40 | 1.39 | 1.46 |
| 55 | 1.98 | I 75% | 1.71 | 1.50 | 1.52 | 1.58 |
| 56 | 2.45 | I 92% | 2.13 | 2.16 | 2.15 | 2.15 |
| 57 | 2.55 | I 74% | 1.70 | 1.89 | 1.83 | 1.81 |
| 58 | 2.71 | I 83% | 1.53 | 1.63 | 1.34 | 1.50 |
| 59 | 2.75 | I 77% | 1.59 | 1.52 | 1.42 | 1.51 |
| 60 | 2.81 | I 77% | 1.41 | 1.07 | 1.44 | 1.31 |
| 61 | 2.86 | I 77% | 1.31 | 1.42 | 1.42 | 1.38 |
| 62 | 2.92 | I 76% | 1.22 | 1.14 | 1.42 | 1.26 |
| 63 | 2.98 | I 75% | 1.14 | 1.15 | 1.20 | 1.16 |
| 64 | 3.02 | I 71% | 1.28 | 1.56 | 1.37 | 1.40 |
| 65 | 3.05 | I 79% | 1.13 | 1.32 | 1.16 | 1.21 |
| 66 | 3.10 | I 77% | 1.10 | 1.23 | 1.29 | 1.21 |
| 67 | 3.12 | I 65% | 1.31 | 1.29 | 1.42 | 1.34 |
| 68 | 3.16 | I 65% | 1.13 | 1.51 | 1.54 | 1.39 |
| 69 | 3.21 | I 55% | 1.41 | 1.36 | 1.42 | 1.40 |
| 70 | 3.23 | I 63% | 1.22 | 1.33 | 1.38 | 1.31 |
| 71 | 3.25 | I 76% | 1.17 | 1.29 | 0.82 | 1.09 |
| 72 | 3.28 | I 57% | 1.44 | 1.49 | 1.20 | 1.38 |
| 73 | 3.32 | I 59% | 1.24 | 1.19 | 1.42 | 1.28 |
| 74 | 3.33 | I 58% | 1.60 | 1.51 | 1.20 | 1.43 |
| 75 | 3.38 | I 52% | 1.17 | 1.80 | 1.52 | 1.50 |
| 76 | 3.42 | I 59% | 1.12 | 1.36 | 1.16 | 1.21 |
| 77 | 3.42 | I 53% | 1.17 | 1.76 | 1.67 | 1.54 |
| 78 | 3.44 | I 46% | 1.21 | 2.00 | 1.67 | 1.63 |
| 79 | 3.48 | I 60% | 0.97 | 1.72 | 1.59 | 1.43 |
| 80 | 3.54 | I 58% | 1.25 | 1.22 | 1.25 | 1.24 |
| 81 | 3.56 | I 60% | 1.43 | 1.62 | 0.90 | 1.32 |
| 82 | 3.57 | I 53% | 1.00 | 1.43 | 1.55 | 1.32 |
| 83 | 3.62 | I 58% | 1.06 | 1.59 | 1.29 | 1.31 |
| 84 | 3.64 | I 57% | 1.23 | 1.48 | 1.43 | 1.38 |
| 85 | 3.66 | I 57% | 1.22 | 1.46 | 1.33 | 1.34 |
| 86 | 3.67 | I 55% | 1.20 | 1.25 | 1.55 | 1.33 |
| 87 | 3.69 | I 56% | 1.07 | 1.69 | 1.47 | 1.41 |
| 88 | 3.73 | I 56% | 1.49 | 1.77 | 1.21 | 1.49 |
| 89 | 3.74 | I 57% | 1.14 | 1.74 | 1.46 | 1.45 |
| 90 | 3.75 | I 57% | 1.17 | 1.60 | 1.34 | 1.37 |
| 91 | 3.84 | I 67% | 1.15 | 1.35 | 1.12 | 1.21 |
| 92 | 3.86 | I 73% | 1.13 | 1.11 | 0.99 | 1.08 |
| 93 | 3.88 | I 72% | 1.08 | 1.13 | 0.98 | 1.06 |
| 94 | 3.93 | I 77% | 1.07 | 1.02 | 0.97 | 1.02 |
| 95 | 3.95 | I 69% | 0.88 | 1.27 | 1.21 | 1.12 |
| 96 | 3.99 | I 72% | 0.93 | 1.21 | 1.01 | 1.05 |
| 97 | 4.05 | I 48% | 1.32 | 1.47 | 1.09 | 1.29 |
| 98 | 4.13 | I 59% | 1.00 | 1.21 | 1.01 | 1.07 |
| 99 | 4.19 | I 53% | 0.97 | 1.62 | 0.88 | 1.16 |
| 100 | 4.20 | I 58% | 1.14 | 1.14 | 0.90 | 1.06 |
| 101 | 4.34 | Cu 59% | 1.53 | 0.89 | 1.43 | 1.28 |
| 102 | 4.41 | Cu 62% | 1.47 | 0.85 | 1.24 | 1.19 |
| 103 | 4.48 | Cu 57% | 1.37 | 0.97 | 1.27 | 1.21 |
| 104 | 4.54 | Cu 61% | 1.34 | 1.16 | 1.67 | 1.39 |
| 105 | 4.58 | Cu 52% | 1.19 | 1.12 | 1.28 | 1.20 |
| 106 | 4.63 | Cu 61% | 1.02 | 1.11 | 1.06 | 1.06 |
| 107 | 4.72 | Zn 56% | 0.90 | 0.60 | 0.95 | 0.82 |
| 108 | 5.09 | Zn 61% | 1.06 | 0.93 | 1.00 | 1.00 |
| 109 | 5.15 | Zn 52% | 1.18 | 1.00 | 1.11 | 1.10 |
| 110 | 5.18 | Na 38% | 1.55 | 1.15 | 1.41 | 1.37 |
| 111 | 5.22 | Zn 59% | 0.90 | 0.70 | 0.94 | 0.85 |
| 112 | 5.24 | Zn 64% | 1.06 | 0.66 | 1.00 | 0.91 |
| 113 | 5.32 | Zn 63% | 0.99 | 0.68 | 0.84 | 0.84 |
| 114 | 5.39 | Zn 43% | 1.03 | 0.88 | 1.23 | 1.05 |
| 115 | 5.39 | Zn 64% | 1.03 | 0.88 | 1.23 | 1.05 |
| 116 | 5.42 | Zn 66% | 0.94 | 0.54 | 0.94 | 0.81 |
| 117 | 5.44 | Zn 67% | 0.83 | 0.64 | 0.79 | 0.75 |
| 118 | 5.46 | Zn 55% | 1.07 | 0.88 | 1.06 | 1.00 |
| 119 | 5.49 | Zn 65% | 0.87 | 0.76 | 0.74 | 0.79 |
| 120 | 5.52 | Zn 59% | 0.72 | 0.75 | 1.06 | 0.84 |
| 121 | 5.58 | Zn 68% | 0.81 | 0.96 | 0.77 | 0.85 |
| 122 | 5.67 | Zn 67% | 0.75 | 0.86 | 0.86 | 0.82 |
| 123 | 5.72 | Zn 67% | 0.64 | 1.00 | 0.91 | 0.85 |
| 124 | 5.73 | Zn 66% | 0.72 | 0.98 | 0.78 | 0.82 |
| 125 | 5.78 | Zn 68% | 0.89 | 0.87 | 0.63 | 0.79 |
| 126 | 6.12 | Zn 70% | 0.50 | 0.67 | 0.59 | 0.59 |

Over the whole mesh, with the branches numbered by frequency at each wave vector:

| Branch | Range (THz) | Mean γ | Its standard deviation | Heat capacity at 300 K (k) | Mostly |
| --- | --- | --- | --- | --- | --- |
| 1 | 0.09 to 0.63 | 0.62 | 0.28 | 0.994 | I 67% |
| 2 | 0.11 to 0.68 | 0.65 | 0.33 | 0.999 | I 66% |
| 3 | 0.22 to 0.72 | 0.84 | 0.65 | 0.999 | I 65% |
| 4 | 0.55 to 0.77 | 0.63 | 0.37 | 0.999 | I 63% |
| 5 | 0.69 to 0.79 | 0.58 | 0.30 | 0.999 | I 62% |
| 6 | 0.73 to 0.82 | 0.54 | 0.34 | 0.999 | I 61% |
| 7 | 0.75 to 0.84 | 0.50 | 0.28 | 0.999 | I 60% |
| 8 | 0.77 to 0.87 | 0.53 | 0.26 | 0.999 | I 60% |
| 9 | 0.79 to 0.89 | 0.57 | 0.27 | 0.998 | I 60% |
| 10 | 0.81 to 0.90 | 0.60 | 0.24 | 0.998 | I 60% |
| 11 | 0.84 to 0.93 | 0.65 | 0.22 | 0.998 | I 60% |
| 12 | 0.86 to 0.95 | 0.62 | 0.23 | 0.998 | I 59% |
| 13 | 0.90 to 0.96 | 0.65 | 0.25 | 0.998 | I 60% |
| 14 | 0.93 to 0.99 | 0.73 | 0.26 | 0.998 | I 61% |
| 15 | 0.95 to 1.01 | 0.78 | 0.28 | 0.998 | I 62% |
| 16 | 0.98 to 1.03 | 0.80 | 0.20 | 0.998 | I 61% |
| 17 | 0.99 to 1.05 | 0.77 | 0.19 | 0.998 | I 61% |
| 18 | 1.01 to 1.07 | 0.76 | 0.21 | 0.998 | I 61% |
| 19 | 1.03 to 1.09 | 0.80 | 0.16 | 0.998 | I 61% |
| 20 | 1.04 to 1.11 | 0.78 | 0.19 | 0.998 | I 60% |
| 21 | 1.06 to 1.13 | 0.82 | 0.17 | 0.997 | I 60% |
| 22 | 1.07 to 1.14 | 0.82 | 0.18 | 0.997 | I 60% |
| 23 | 1.10 to 1.16 | 0.77 | 0.21 | 0.997 | I 61% |
| 24 | 1.13 to 1.18 | 0.82 | 0.23 | 0.997 | I 61% |
| 25 | 1.14 to 1.21 | 0.73 | 0.19 | 0.997 | I 60% |
| 26 | 1.17 to 1.23 | 0.76 | 0.22 | 0.997 | I 60% |
| 27 | 1.19 to 1.25 | 0.78 | 0.18 | 0.997 | I 60% |
| 28 | 1.22 to 1.27 | 0.79 | 0.16 | 0.997 | I 60% |
| 29 | 1.24 to 1.28 | 0.79 | 0.14 | 0.997 | I 60% |
| 30 | 1.25 to 1.31 | 0.70 | 0.14 | 0.996 | I 60% |
| 31 | 1.28 to 1.33 | 0.75 | 0.14 | 0.996 | I 60% |
| 32 | 1.30 to 1.36 | 0.75 | 0.18 | 0.996 | I 61% |
| 33 | 1.32 to 1.38 | 0.76 | 0.14 | 0.996 | I 61% |
| 34 | 1.36 to 1.40 | 0.71 | 0.16 | 0.996 | I 60% |
| 35 | 1.38 to 1.43 | 0.75 | 0.16 | 0.996 | I 60% |
| 36 | 1.42 to 1.47 | 0.89 | 0.11 | 0.996 | I 63% |
| 37 | 1.46 to 1.50 | 0.99 | 0.16 | 0.995 | I 65% |
| 38 | 1.49 to 1.57 | 0.59 | 0.10 | 0.995 | I 65% |
| 39 | 1.54 to 1.59 | 0.66 | 0.15 | 0.995 | I 67% |
| 40 | 1.56 to 1.61 | 0.73 | 0.13 | 0.995 | I 67% |
| 41 | 1.58 to 1.64 | 0.67 | 0.12 | 0.994 | I 67% |
| 42 | 1.60 to 1.65 | 0.70 | 0.11 | 0.994 | I 67% |
| 43 | 1.62 to 1.69 | 0.77 | 0.14 | 0.994 | I 67% |
| 44 | 1.65 to 1.72 | 0.69 | 0.12 | 0.994 | I 66% |
| 45 | 1.67 to 1.74 | 0.71 | 0.11 | 0.994 | I 66% |
| 46 | 1.70 to 1.76 | 0.77 | 0.14 | 0.994 | I 66% |
| 47 | 1.72 to 1.79 | 0.74 | 0.13 | 0.993 | I 66% |
| 48 | 1.76 to 1.80 | 0.76 | 0.11 | 0.993 | I 66% |
| 49 | 1.78 to 1.82 | 0.78 | 0.09 | 0.993 | I 65% |
| 50 | 1.80 to 1.85 | 0.81 | 0.09 | 0.993 | I 65% |
| 51 | 1.82 to 1.87 | 0.83 | 0.11 | 0.993 | I 65% |
| 52 | 1.84 to 1.89 | 0.97 | 0.17 | 0.993 | I 67% |
| 53 | 1.87 to 1.94 | 1.11 | 0.13 | 0.992 | I 69% |
| 54 | 1.90 to 1.96 | 1.27 | 0.13 | 0.992 | I 71% |
| 55 | 1.93 to 2.01 | 1.41 | 0.17 | 0.992 | I 73% |
| 56 | 2.44 to 2.52 | 1.80 | 0.16 | 0.987 | I 86% |
| 57 | 2.51 to 2.57 | 1.71 | 0.10 | 0.986 | I 80% |
| 58 | 2.59 to 2.71 | 1.57 | 0.10 | 0.985 | I 81% |
| 59 | 2.66 to 2.80 | 1.44 | 0.11 | 0.984 | I 79% |
| 60 | 2.71 to 2.85 | 1.43 | 0.08 | 0.984 | I 77% |
| 61 | 2.78 to 2.93 | 1.40 | 0.07 | 0.983 | I 78% |
| 62 | 2.83 to 2.97 | 1.33 | 0.07 | 0.982 | I 76% |
| 63 | 2.95 to 3.02 | 1.26 | 0.08 | 0.981 | I 74% |
| 64 | 2.98 to 3.05 | 1.27 | 0.05 | 0.981 | I 77% |
| 65 | 3.02 to 3.10 | 1.29 | 0.06 | 0.980 | I 76% |
| 66 | 3.07 to 3.14 | 1.34 | 0.07 | 0.980 | I 70% |
| 67 | 3.11 to 3.18 | 1.35 | 0.04 | 0.979 | I 68% |
| 68 | 3.14 to 3.21 | 1.34 | 0.05 | 0.979 | I 68% |
| 69 | 3.20 to 3.25 | 1.38 | 0.05 | 0.978 | I 61% |
| 70 | 3.23 to 3.29 | 1.35 | 0.07 | 0.978 | I 61% |
| 71 | 3.24 to 3.31 | 1.33 | 0.07 | 0.977 | I 61% |
| 72 | 3.27 to 3.33 | 1.35 | 0.08 | 0.977 | I 59% |
| 73 | 3.30 to 3.36 | 1.37 | 0.07 | 0.977 | I 59% |
| 74 | 3.33 to 3.40 | 1.42 | 0.09 | 0.976 | I 57% |
| 75 | 3.37 to 3.41 | 1.46 | 0.08 | 0.976 | I 55% |
| 76 | 3.39 to 3.43 | 1.40 | 0.08 | 0.976 | I 54% |
| 77 | 3.42 to 3.45 | 1.44 | 0.10 | 0.975 | I 53% |
| 78 | 3.44 to 3.48 | 1.30 | 0.13 | 0.975 | I 58% |
| 79 | 3.47 to 3.51 | 1.39 | 0.06 | 0.974 | I 55% |
| 80 | 3.50 to 3.55 | 1.27 | 0.05 | 0.974 | I 59% |
| 81 | 3.54 to 3.57 | 1.31 | 0.03 | 0.973 | I 59% |
| 82 | 3.57 to 3.60 | 1.30 | 0.04 | 0.973 | I 55% |
| 83 | 3.60 to 3.63 | 1.33 | 0.04 | 0.973 | I 57% |
| 84 | 3.63 to 3.65 | 1.32 | 0.04 | 0.972 | I 57% |
| 85 | 3.64 to 3.67 | 1.33 | 0.03 | 0.972 | I 57% |
| 86 | 3.66 to 3.69 | 1.33 | 0.03 | 0.972 | I 57% |
| 87 | 3.68 to 3.71 | 1.34 | 0.04 | 0.971 | I 57% |
| 88 | 3.71 to 3.74 | 1.47 | 0.06 | 0.971 | I 57% |
| 89 | 3.72 to 3.76 | 1.44 | 0.04 | 0.971 | I 58% |
| 90 | 3.75 to 3.79 | 1.40 | 0.03 | 0.970 | I 58% |
| 91 | 3.81 to 3.84 | 1.16 | 0.03 | 0.969 | I 66% |
| 92 | 3.85 to 3.88 | 1.07 | 0.05 | 0.969 | I 74% |
| 93 | 3.87 to 3.91 | 1.09 | 0.05 | 0.968 | I 72% |
| 94 | 3.90 to 3.94 | 1.03 | 0.06 | 0.968 | I 74% |
| 95 | 3.95 to 3.99 | 1.10 | 0.04 | 0.967 | I 70% |
| 96 | 3.99 to 4.03 | 1.17 | 0.07 | 0.966 | I 65% |
| 97 | 4.04 to 4.10 | 1.23 | 0.03 | 0.965 | I 55% |
| 98 | 4.11 to 4.14 | 1.14 | 0.03 | 0.964 | I 58% |
| 99 | 4.18 to 4.20 | 1.11 | 0.03 | 0.963 | I 53% |
| 100 | 4.19 to 4.21 | 1.09 | 0.03 | 0.963 | I 54% |
| 101 | 4.34 to 4.37 | 1.28 | 0.01 | 0.960 | Cu 57% |
| 102 | 4.41 to 4.45 | 1.15 | 0.02 | 0.959 | Cu 60% |
| 103 | 4.47 to 4.49 | 1.23 | 0.01 | 0.958 | Cu 57% |
| 104 | 4.54 to 4.55 | 1.39 | 0.01 | 0.957 | Cu 60% |
| 105 | 4.57 to 4.59 | 1.19 | 0.01 | 0.956 | Cu 52% |
| 106 | 4.62 to 4.63 | 1.05 | 0.01 | 0.956 | Cu 59% |
| 107 | 4.72 to 4.75 | 0.82 | 0.02 | 0.954 | Zn 54% |
| 108 | 5.08 to 5.11 | 0.98 | 0.03 | 0.946 | Zn 61% |
| 109 | 5.14 to 5.17 | 1.21 | 0.09 | 0.945 | Zn 44% |
| 110 | 5.17 to 5.20 | 1.10 | 0.14 | 0.945 | Zn 48% |
| 111 | 5.22 to 5.26 | 0.95 | 0.07 | 0.943 | Zn 56% |
| 112 | 5.24 to 5.31 | 0.93 | 0.06 | 0.943 | Zn 60% |
| 113 | 5.31 to 5.35 | 0.88 | 0.05 | 0.942 | Zn 63% |
| 114 | 5.34 to 5.38 | 1.00 | 0.10 | 0.941 | Zn 55% |
| 115 | 5.37 to 5.41 | 0.92 | 0.12 | 0.940 | Zn 59% |
| 116 | 5.40 to 5.45 | 0.87 | 0.08 | 0.940 | Zn 62% |
| 117 | 5.41 to 5.48 | 0.83 | 0.08 | 0.939 | Zn 62% |
| 118 | 5.44 to 5.50 | 0.85 | 0.07 | 0.939 | Zn 62% |
| 119 | 5.48 to 5.55 | 0.91 | 0.10 | 0.938 | Zn 59% |
| 120 | 5.52 to 5.59 | 0.86 | 0.11 | 0.937 | Zn 61% |
| 121 | 5.58 to 5.66 | 0.84 | 0.03 | 0.935 | Zn 67% |
| 122 | 5.63 to 5.74 | 0.81 | 0.03 | 0.934 | Zn 67% |
| 123 | 5.66 to 5.77 | 0.81 | 0.03 | 0.933 | Zn 67% |
| 124 | 5.72 to 5.84 | 0.79 | 0.03 | 0.932 | Zn 68% |
| 125 | 5.77 to 5.96 | 0.78 | 0.03 | 0.930 | Zn 68% |
| 126 | 6.11 to 6.16 | 0.59 | 0.00 | 0.923 | Zn 70% |

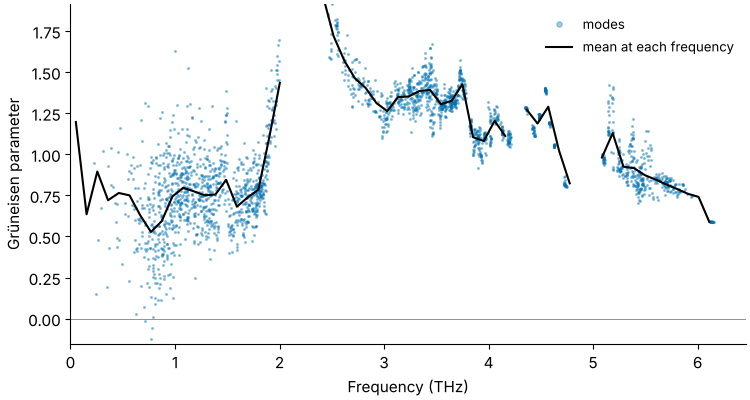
The volume Grüneisen parameters of 2,500 modes of S764 picked at random from the mesh, of which 13 lie outside the plot. A positive one softens as the crystal swells. Modes with a negative one hold 0.2% of the heat capacity at 300 K.

#### Expansion to first order

Warming at a fixed cell builds up a thermal pressure, positive in compression, whose slope with temperature is Σ c·γᵢ/V over the modes, where c is a mode's heat capacity. Letting the cell yield turns that into α = S·Σ c·γ/V. At 300 K, Cv = 2.9328 k per atom and V = 32.631 Å³ per atom, so Cv/V = 1.2409 MPa/K.

| Direction | γ, weighted by heat capacity | Thermal pressure's slope (MPa/K) | α (10⁻⁶/K) |
| --- | --- | --- | --- |
| xx | 0.918 | 1.139 | 11.70 |
| yy | 1.054 | 1.308 | 24.67 |
| zz | 1.035 | 1.284 | 23.28 |
| yz | 0.019 | 0.024 | 5.22 |
| xz | −0.021 | −0.026 | −2.90 |
| xy | −0.017 | −0.021 | −3.89 |

The first three add up to a volume coefficient of 59.6×10⁻⁶/K, and the shears are engineering strains. The tensor's principal values are 11.3, 21.3, 27.1×10⁻⁶/K. Zero-point motion alone swells the static cell by 0.45% in volume. The heat capacity at constant pressure adds T·V·α·C·α, which is 0.0537 k per atom at 300 K.

| T (K) | γ = αBV/Cv | α along a (10⁻⁶/K) | along b | along c | α volume | Volume over the static one (%) | Cp (J/(K mol of atoms)) |
| --- | --- | --- | --- | --- | --- | --- | --- |
| 30 | 0.837 | 1.14 | 6.22 | 8.85 | 18.44 | 0.469 | 9.052 |
| 40 | 0.897 | 2.90 | 8.85 | 11.74 | 26.06 | 0.491 | 11.942 |
| 50 | 0.935 | 4.52 | 11.18 | 14.18 | 32.66 | 0.521 | 14.370 |
| 75 | 0.977 | 7.43 | 15.17 | 18.32 | 43.96 | 0.618 | 18.552 |
| 100 | 0.991 | 9.08 | 17.31 | 20.57 | 50.11 | 0.736 | 20.880 |
| 125 | 0.997 | 10.02 | 18.52 | 21.83 | 53.58 | 0.866 | 22.229 |
| 150 | 1.000 | 10.60 | 19.24 | 22.60 | 55.67 | 1.003 | 23.066 |
| 200 | 1.003 | 11.22 | 20.02 | 23.42 | 57.92 | 1.288 | 24.008 |
| 250 | 1.004 | 11.53 | 20.40 | 23.83 | 59.03 | 1.581 | 24.513 |
| 300 | 1.005 | 11.70 | 20.62 | 24.05 | 59.65 | 1.877 | 24.832 |
| 350 | 1.005 | 11.80 | 20.75 | 24.19 | 60.03 | 2.177 | 25.058 |
| 400 | 1.006 | 11.87 | 20.83 | 24.28 | 60.28 | 2.477 | 25.233 |
| 450 | 1.006 | 11.92 | 20.89 | 24.35 | 60.45 | 2.779 | 25.379 |
| 500 | 1.006 | 11.96 | 20.93 | 24.39 | 60.57 | 3.082 | 25.506 |
| 600 | 1.006 | 12.00 | 20.99 | 24.45 | 60.73 | 3.688 | 25.726 |
| 700 | 1.006 | 12.03 | 21.02 | 24.49 | 60.83 | 4.296 | 25.921 |
| 800 | 1.006 | 12.05 | 21.04 | 24.51 | 60.89 | 4.905 | 26.103 |
| 900 | 1.006 | 12.06 | 21.06 | 24.53 | 60.94 | 5.514 | 26.277 |

Under 30 K the mesh is too coarse for the few modes that count. By 1000 K the strain from warming has passed 1.7% in the mean or 3% in one direction, and a theory of first order gives no value.

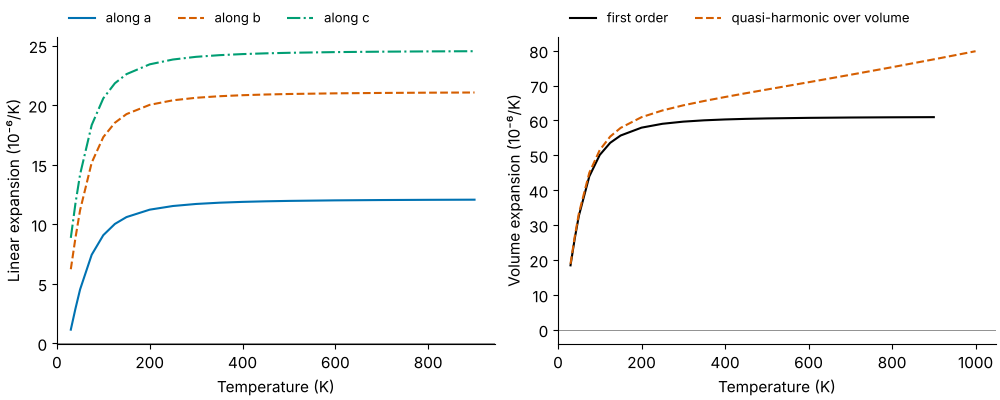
The coefficients of thermal expansion of S764, along the conventional cell's axes to first order (left) and of its volume (right). The first-order curves end before the strain from warming passes 1.7% in the mean or 3% in one direction. The quasi-harmonic curve ends where its least free energy leaves the volumes in the fit, or at 1,000 K.

#### The quasi-harmonic approximation over volume

At each of these volumes the cell's shape and the atoms were relaxed in the static potential, and the phonons were calculated again. Energies are in meV per atom, the static one being measured from the static minimum.

| Change (%) | Volume (Å³/atom) | Static energy | Static pressure (GPa) | Lowest mode (THz) | Mean (THz) | Phonons' free energy at 0 K | 300 K | 600 K | 900 K | In the fit |
| --- | --- | --- | --- | --- | --- | --- | --- | --- | --- | --- |
| −3.5 | 31.489 | 2.86 | 0.838 | 0.10 | 2.976 | 18.46 | −71.75 | −252.46 | −473.42 | yes |
| −2.0 | 31.978 | 0.90 | 0.452 | 0.09 | 2.925 | 18.15 | −72.99 | −254.88 | −477.04 | yes |
| −1.0 | 32.304 | 0.22 | 0.217 | 0.09 | 2.893 | 17.95 | −73.80 | −256.47 | −479.43 | yes |
| 0.0 | 32.631 | 0.00 | 0.000 | 0.09 | 2.862 | 17.75 | −74.62 | −258.08 | −481.82 | yes |
| 1.0 | 32.957 | 0.21 | −0.201 | 0.09 | 2.831 | 17.56 | −75.40 | −259.60 | −484.10 | yes |
| 2.0 | 33.283 | 0.81 | −0.387 | 0.09 | 2.802 | 17.38 | −76.17 | −261.12 | −486.37 | yes |
| 3.5 | 33.773 | 2.39 | −0.639 | 0.09 | 2.761 | 17.13 | −77.33 | −263.41 | −489.79 | yes |
| 5.0 | 34.262 | 4.68 | −0.861 | 0.08 | 2.721 | 16.88 | −78.47 | −265.65 | −493.14 | yes |
| 7.0 | 34.915 | 8.73 | −1.116 | 0.08 | 2.672 | 16.58 | −79.91 | −268.48 | −497.36 | yes |
| 9.5 | 35.731 | 15.10 | −1.378 | 0.07 | 2.616 | 16.23 | −81.64 | −271.91 | −502.50 | yes |

The static energy is fitted by a third-order Birch–Murnaghan curve, which gives the calculated pressures within 0.01 GPa, and the phonons' free energy by a parabola, which misses it at 300 K by at most 0.018 meV per atom. Their sum F is least at the equilibrium volume. There B = V·∂²F/∂V², α = (∂s/∂V)/B with s the entropy, and Cp = Cv + T·V·B·α².

| T (K) | Volume (Å³/atom) | B (GPa) | α volume (10⁻⁶/K) | The same to first order | Cp (J/(K mol of atoms)) |
| --- | --- | --- | --- | --- | --- |
| 0 | 32.7760 | 20.6 | 0.0 | 0.0 | 0.000 |
| 50 | 32.8004 | 20.4 | 33.3 | 32.7 | 14.433 |
| 75 | 32.8333 | 20.3 | 45.0 | 44.0 | 18.613 |
| 100 | 32.8725 | 20.2 | 51.5 | 50.1 | 20.933 |
| 125 | 32.9170 | 20.0 | 55.4 | 53.6 | 22.275 |
| 150 | 32.9637 | 19.8 | 57.9 | 55.7 | 23.108 |
| 200 | 33.0623 | 19.5 | 60.9 | 57.9 | 24.046 |
| 250 | 33.1641 | 19.2 | 62.9 | 59.0 | 24.551 |
| 300 | 33.2702 | 18.8 | 64.3 | 59.6 | 24.874 |
| 350 | 33.3783 | 18.5 | 65.6 | 60.0 | 25.107 |
| 400 | 33.4886 | 18.1 | 66.7 | 60.3 | 25.292 |
| 450 | 33.6021 | 17.8 | 67.8 | 60.4 | 25.450 |
| 500 | 33.7166 | 17.5 | 68.9 | 60.6 | 25.592 |
| 600 | 33.9531 | 16.8 | 70.9 | 60.7 | 25.849 |
| 700 | 34.1992 | 16.2 | 73.1 | 60.8 | 26.090 |
| 800 | 34.4537 | 15.5 | 75.3 | 60.9 | 26.328 |
| 900 | 34.7178 | 14.9 | 77.5 | 60.9 | 26.568 |
| 1000 | 34.9914 | 14.3 | 79.8 | none | 26.812 |

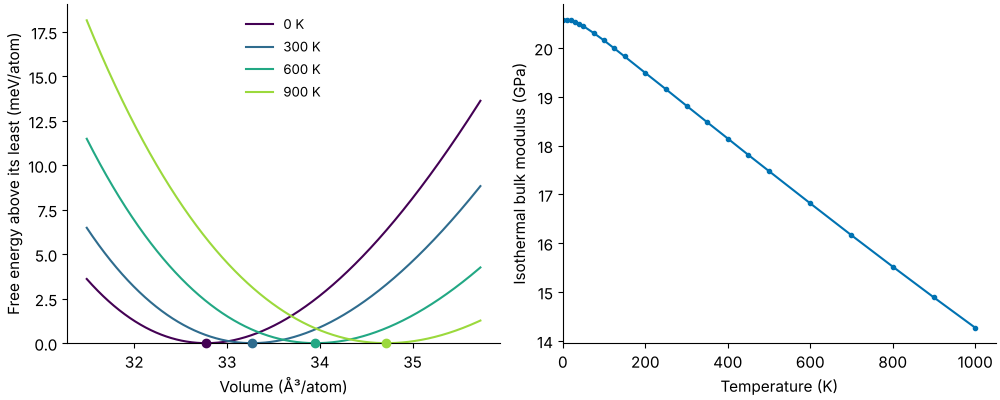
The fitted quasi-harmonic free energy of S764 against volume, each curve measured from its own lowest value, with a dot on each minimum that lies inside the range (left). The bulk modulus is the curvature at the minimum (right).

#### Error bars

The first-order calculation was repeated with a supercell of 126 atoms, a mesh of 6×6×4 and strains of ±1.0%. Its lowest mode is 0.11 THz. At 300 K the two runs give the following.

| Run | α along a (10⁻⁶/K) | along b | along c | α volume | γ = αBV/Cv | Static B (GPa) | Cp (J/(K mol of atoms)) | Entropy (J/(K mol of atoms)) |
| --- | --- | --- | --- | --- | --- | --- | --- | --- |
| Main | 11.70 | 20.62 | 24.05 | 59.65 | 1.01 | 20.91 | 24.83 | 49.51 |
| Repeated | 14.70 | 20.55 | 22.57 | 59.87 | 1.01 | 20.92 | 24.83 | 49.55 |

The fit over volume was repeated without an outer volume.

| Fit | B (GPa) | α volume (10⁻⁶/K) |
| --- | --- | --- |
| All volumes | 18.81 | 64.32 |
| Without the smallest | 18.85 | 64.28 |
| Without the largest | 18.79 | 64.47 |

| Value | Source | Arithmetic | Change |
| --- | --- | --- | --- |
| Volume expansion, first order (10⁻⁶/K) | supercell, mesh and strain | 59.87 − 59.65 | 0.22 |
| Volume expansion, first order (10⁻⁶/K) | the two theories | 64.32 − 59.65 | 4.67 |
| Volume expansion, quasi-harmonic over volume (10⁻⁶/K) | the two theories | 59.65 − 64.32 | −4.67 |
| Volume expansion, quasi-harmonic over volume (10⁻⁶/K) | the fit's range | 64.47 − 64.32 | 0.15 |
| Grüneisen parameter, αBV/Cv | supercell, mesh and strain | 1.01 − 1.01 | 0.00 |
| Grüneisen parameter, αBV/Cv | the two theories | 4.67 × 0.0168, which is BV/Cv in 10⁶ K | 0.08 |
| Cp (J/(K mol of atoms)) | supercell, mesh and strain | 24.83 − 24.83 | 0.00 |
| Cp (J/(K mol of atoms)) | the expansion's bar | 2 × 4.68/59.65 × 0.45, which is Cp − Cv | 0.07 |
| Vibrational entropy (J/(K mol of atoms)) | supercell, mesh and strain | 49.55 − 49.51 | 0.04 |
| Static bulk modulus (GPa) | supercell, mesh and strain | 20.92 − 20.91 | 0.01 |
| Bulk modulus, quasi-harmonic over volume (GPa) | the fit's range | 18.85 − 18.81 | 0.04 |

A value's bar is the root of the sum of the squares of its changes, and at least one in the last place that is printed.

### The polymorph's values

| At 300 K | Value | Error bar | The bar covers |
| --- | --- | --- | --- |
| Volume expansion, first order (10⁻⁶/K) | 59.6 | ±4.7 | supercell, mesh and strain; the two theories |
| Volume expansion, quasi-harmonic over volume (10⁻⁶/K) | 64.3 | ±4.7 | the two theories; the fit's range |
| Grüneisen parameter, αBV/Cv | 1.01 | ±0.08 | supercell, mesh and strain; the two theories |
| Cp (J/(K mol of atoms)) | 24.83 | ±0.07 | supercell, mesh and strain; the expansion's bar |
| Vibrational entropy (J/(K mol of atoms)) | 49.51 | ±0.04 | supercell, mesh and strain |
| Static bulk modulus (GPa) | 20.9 | ±0.1 | supercell, mesh and strain |
| Bulk modulus, quasi-harmonic over volume (GPa) | 18.8 | ±0.1 | the fit's range |
| Cp (J/(g K)) | 0.238 | ±0.001 | supercell, mesh and strain; the expansion's bar |
| Debye temperature of the hot limit, from the mean square frequency (K) | 203 | not calculated | nothing |

The linear expansion of S764 at 300 K, to first order and in 10⁻⁶/K, is:

| Run | Along a | Along b | Along c | Least principal value | Middle | Greatest |
| --- | --- | --- | --- | --- | --- | --- |
| Main | 11.7 | 20.6 | 24.1 | 11.3 | 21.3 | 27.1 |
| Repeated with other settings | 14.7 | 20.6 | 22.6 | 14.4 | 19.5 | 25.9 |

As a test, six supercells were drawn from the harmonic phonons' own distribution of displacements, with zero-point motion. This is the rms force that the harmonic constants miss in them, as a share of the whole, at the first of 100, 300 and 600 K where it passes 40%. A large share need not shift an element's mean frequency much.

| T (K) | All atoms of S764 | Na | Cu | Zn | Ag | I |
| --- | --- | --- | --- | --- | --- | --- |
| 300 | 37% | 42% | 51% | 31% | 46% | 34% |
| 600 | 52% | 68% | 65% | 42% | 63% | 47% |

No bar covers anharmonicity beyond the quasi-harmonic level or the functional's error. In S764 52% of the rms force at 600 K isn't harmonic, so its values at that temperature and above are rough. For Cu in S764 51% of the rms force isn't harmonic at 300 K, so that element's motion is rough from there. No separate long-range electric term is added to the phonons, so the splitting of longitudinal from transverse optical modes is missing at Γ and rough near it. Values above room temperature assume that the phase survives.

## Powder patterns and thermal motion of polymorph S764

DFT here is VASP in r²SCAN+rVV10.

The phonons here are calculated in the learned interatomic potential that was used for the structure search.

A powder pattern is how a laboratory would recognise the phase. The lines' places follow from the cell by Bragg's law, λ = 2d sin θ, and their strengths from the structure factor F = Σ f·exp(−2π² g·U·g)·exp(2πi g·r), summed over the atoms. Here g is the reciprocal vector of length 1/d, r an atom's place, U its tensor of mean square displacements, and f its scattering strength. For X-rays f starts at the atomic number and falls with sin θ/λ, and for neutrons it's a fixed length, which doesn't grow with the atomic number. Both come from standard tables for neutral, natural atoms. The wavelength is set to λ = 1.5406 Å (copper Kα₁) throughout.

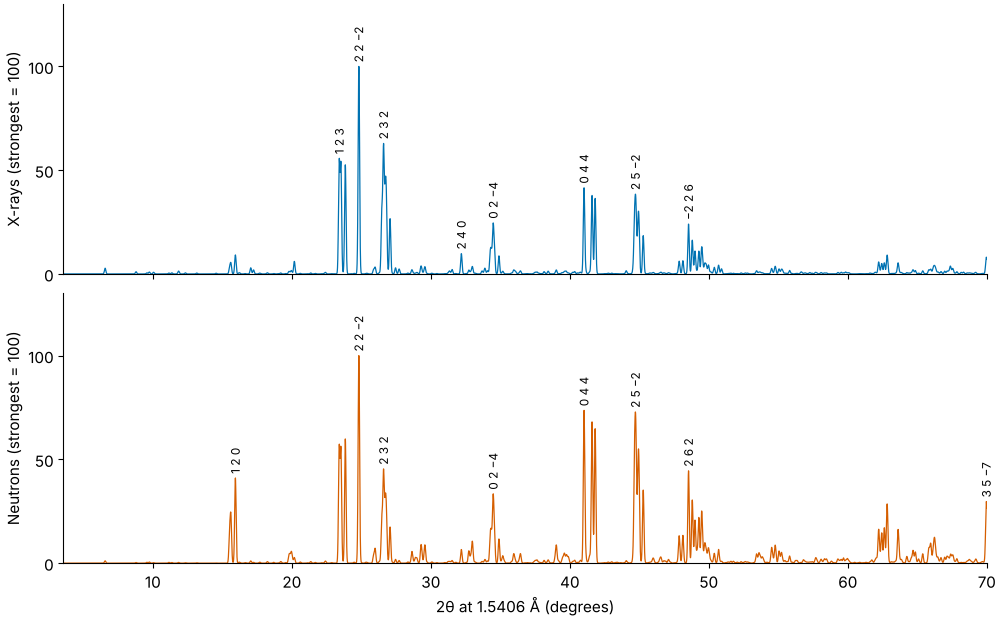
The calculated powder pattern of S764, for X-rays (top) and neutrons (bottom). Lines are given a full width of 0.12°, and some strong peaks are labelled, in the conventional cell of S764, by the reflection that adds the most at their top.

### Polymorph S764

DFT's static cell, in P1, has a = 10.245, b = 11.273 and c = 13.550 Å, with α = 80.5°, β = 88.1° and γ = 63.9°. The thermal strain comes from the learned potential's phonons in twelve strained cells. To first order it is the elastic compliance times Σ E·γ/V, where E is a mode's energy with its zero-point part, γ its Grüneisen tensor and V the volume. At 300 K that gives 0.38%, 0.65% and 0.75% along a, b and c. The cell then has a = 10.283, b = 11.346 and c = 13.652 Å, with α = 80.4°, β = 88.1° and γ = 64.0°, which is 1.9% larger in volume. The fractional coordinates are left as DFT's.

#### Thermal motion

An atom of mass m has U = Σ E·e·e*/(m·ω²), averaged over the mesh's wave vectors and summed over the branches, where E is a mode's energy with its zero-point part and e the atom's part of its eigenvector. These come from the learned potential's harmonic phonons, on a mesh of 8×8×6. A finite mesh misses a little of the longest waves' motion. At 300 K the distinct sites have the following, in Å², with B = 8π²U for the mean.

| Element and Wyckoff letter | x | y | z | Least U | Middle | Greatest | Mean U | B |
| --- | --- | --- | --- | --- | --- | --- | --- | --- |
| Na a | 0.8285 | 0.3894 | 0.0897 | 0.0287 | 0.0358 | 0.0840 | 0.0495 | 3.91 |
| Cu a | 0.2038 | 0.7748 | 0.9602 | 0.0309 | 0.0384 | 0.0403 | 0.0365 | 2.88 |
| Cu a | 0.9689 | 0.3998 | 0.8419 | 0.0314 | 0.0397 | 0.0435 | 0.0382 | 3.02 |
| Cu a | 0.8604 | 0.4511 | 0.3017 | 0.0290 | 0.0390 | 0.0415 | 0.0365 | 2.88 |
| Cu a | 0.6325 | 0.0569 | 0.1809 | 0.0348 | 0.0360 | 0.0397 | 0.0368 | 2.91 |
| Cu a | 0.5316 | 0.1126 | 0.6256 | 0.0315 | 0.0356 | 0.0369 | 0.0347 | 2.74 |
| Cu a | 0.3017 | 0.7268 | 0.5100 | 0.0315 | 0.0358 | 0.0380 | 0.0351 | 2.77 |
| Zn a | 0.4477 | 0.7775 | 0.2095 | 0.0229 | 0.0236 | 0.0259 | 0.0241 | 1.91 |
| Zn a | 0.5462 | 0.7320 | 0.7557 | 0.0228 | 0.0240 | 0.0254 | 0.0241 | 1.90 |
| Zn a | 0.1180 | 0.4466 | 0.5450 | 0.0229 | 0.0240 | 0.0245 | 0.0238 | 1.88 |
| Zn a | 0.2304 | 0.4019 | 0.0918 | 0.0222 | 0.0254 | 0.0280 | 0.0252 | 1.99 |
| Zn a | 0.7880 | 0.1060 | 0.8750 | 0.0233 | 0.0235 | 0.0272 | 0.0247 | 1.95 |
| Zn a | 0.8811 | 0.0601 | 0.4296 | 0.0227 | 0.0238 | 0.0249 | 0.0238 | 1.88 |
| Ag a | 0.4051 | 0.0514 | 0.9291 | 0.0358 | 0.0380 | 0.0460 | 0.0400 | 3.16 |
| Ag a | 0.0638 | 0.7328 | 0.2650 | 0.0355 | 0.0397 | 0.0402 | 0.0385 | 3.04 |
| Ag a | 0.2791 | 0.1191 | 0.3744 | 0.0365 | 0.0400 | 0.0430 | 0.0398 | 3.14 |
| Ag a | 0.7290 | 0.3906 | 0.6017 | 0.0373 | 0.0391 | 0.0418 | 0.0394 | 3.11 |
| Ag a | 0.9407 | 0.7843 | 0.7034 | 0.0377 | 0.0386 | 0.0411 | 0.0391 | 3.09 |
| I a | 0.5254 | 0.1916 | 0.7957 | 0.0205 | 0.0242 | 0.0301 | 0.0249 | 1.97 |
| I a | 0.9358 | 0.8453 | 0.8988 | 0.0220 | 0.0247 | 0.0290 | 0.0252 | 1.99 |
| I a | 0.3103 | 0.9018 | 0.8280 | 0.0194 | 0.0230 | 0.0283 | 0.0236 | 1.86 |
| I a | 0.6585 | 0.8573 | 0.6255 | 0.0202 | 0.0245 | 0.0281 | 0.0243 | 1.92 |
| I a | 0.7421 | 0.5912 | 0.8995 | 0.0203 | 0.0330 | 0.0403 | 0.0312 | 2.47 |
| I a | 0.4673 | 0.5815 | 0.6694 | 0.0200 | 0.0236 | 0.0280 | 0.0239 | 1.88 |
| I a | 0.1128 | 0.5029 | 0.7252 | 0.0203 | 0.0231 | 0.0279 | 0.0238 | 1.88 |
| I a | 0.9252 | 0.2249 | 0.7627 | 0.0192 | 0.0263 | 0.0298 | 0.0251 | 1.98 |
| I a | 0.1865 | 0.8663 | 0.1286 | 0.0202 | 0.0244 | 0.0302 | 0.0249 | 1.97 |
| I a | 0.5948 | 0.5171 | 0.2380 | 0.0209 | 0.0224 | 0.0389 | 0.0274 | 2.16 |
| I a | 0.9848 | 0.5628 | 0.1676 | 0.0199 | 0.0215 | 0.0303 | 0.0239 | 1.89 |
| I a | 0.3520 | 0.5208 | 0.9733 | 0.0201 | 0.0267 | 0.0496 | 0.0321 | 2.53 |
| I a | 0.4112 | 0.2486 | 0.2438 | 0.0211 | 0.0257 | 0.0303 | 0.0257 | 2.03 |
| I a | 0.1457 | 0.2536 | 0.0006 | 0.0213 | 0.0236 | 0.0287 | 0.0245 | 1.93 |
| I a | 0.7617 | 0.1649 | 0.0550 | 0.0205 | 0.0245 | 0.0557 | 0.0336 | 2.65 |
| I a | 0.5904 | 0.8878 | 0.0950 | 0.0198 | 0.0256 | 0.0303 | 0.0252 | 1.99 |
| I a | 0.8540 | 0.5310 | 0.4700 | 0.0208 | 0.0237 | 0.0273 | 0.0239 | 1.89 |
| I a | 0.2610 | 0.1847 | 0.5684 | 0.0200 | 0.0233 | 0.0269 | 0.0234 | 1.85 |
| I a | 0.6447 | 0.2349 | 0.4969 | 0.0195 | 0.0227 | 0.0287 | 0.0236 | 1.86 |
| I a | 0.9922 | 0.1920 | 0.3011 | 0.0183 | 0.0245 | 0.0317 | 0.0249 | 1.96 |
| I a | 0.0762 | 0.9168 | 0.5739 | 0.0200 | 0.0246 | 0.0290 | 0.0245 | 1.94 |
| I a | 0.8025 | 0.9131 | 0.3388 | 0.0209 | 0.0241 | 0.0267 | 0.0239 | 1.89 |
| I a | 0.4353 | 0.8376 | 0.3903 | 0.0202 | 0.0232 | 0.0292 | 0.0242 | 1.91 |
| I a | 0.2556 | 0.5577 | 0.4258 | 0.0193 | 0.0249 | 0.0287 | 0.0243 | 1.92 |

| T (K) | Mean U of Na | Mean U of Cu | Mean U of Zn | Mean U of Ag | Mean U of I |
| --- | --- | --- | --- | --- | --- |
| 0 | 0.0069 | 0.0038 | 0.0028 | 0.0032 | 0.0023 |
| 100 | 0.0180 | 0.0126 | 0.0086 | 0.0134 | 0.0088 |
| 200 | 0.0335 | 0.0244 | 0.0164 | 0.0263 | 0.0171 |
| 300 | 0.0495 | 0.0363 | 0.0243 | 0.0394 | 0.0255 |
| 400 | 0.0657 | 0.0483 | 0.0323 | 0.0524 | 0.0339 |
| 600 | 0.0982 | 0.0723 | 0.0482 | 0.0785 | 0.0508 |
| 900 | 0.1470 | 0.1084 | 0.0723 | 0.1178 | 0.0762 |

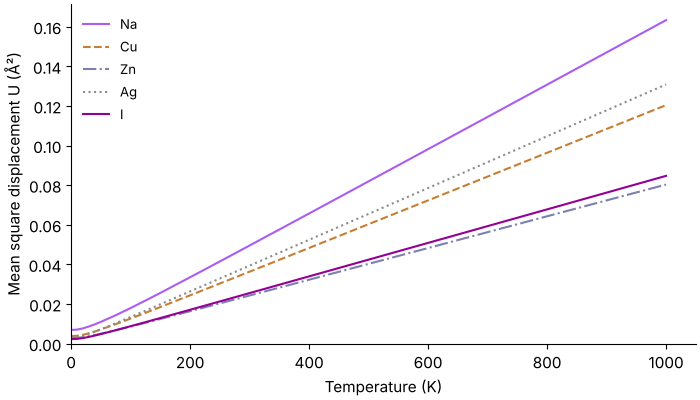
The harmonic mean square displacement along one direction in S764, averaged over directions and over each element's atoms. What remains at 0 K is zero-point motion.

#### The strongest X-ray line, worked through

For 2 2 −2, d = 3.5842 Å, so 2θ = 24.82° and sin θ/λ = 0.1395 per Å. Each element's sum is over its atoms in the calculated cell of 42, and holds their phases and thermal factors.

| Element | f (electrons) | Sum, real part | Imaginary part |
| --- | --- | --- | --- |
| Na | 9.16 | −0.038 | 0.944 |
| Cu | 25.74 | 5.543 | 1.188 |
| Zn | 26.51 | 5.541 | 1.533 |
| Ag | 41.77 | 4.493 | 1.430 |
| I | 46.43 | 5.109 | −21.988 |

Adding f times each sum gives |F| = 1134.4 electrons. The line's strength is |F|² times the number of equivalent reflections, 2, times the Lorentz and polarisation factor (1 + cos²2θ)/(sin²θ·cos θ) = 40.4. Neutrons have the same form without the factor 1 + cos²2θ.

#### Lines

From 2θ = 3.1° to 70°, 192 distinct reflections reach 1% of the strongest for X-rays or for neutrons. These are the 150 strongest. Reflections that overlap are listed apart.

| h k l | d (Å) | 2θ (°) | Equivalents | X-ray F (electrons) | X-ray strength (strongest = 100) | Neutron F (fm) | Neutron strength (strongest = 100) |
| --- | --- | --- | --- | --- | --- | --- | --- |
| 0 0 1 | 13.4495 | 6.57 | 2 | 48.8 | 2.8 | 4.4 | 1.1 |
| 1 1 2 | 5.7042 | 15.52 | 2 | 116.7 | 2.8 | 35.7 | 13.4 |
| 1 −1 0 | 5.6705 | 15.61 | 2 | 156.0 | 4.9 | 45.4 | 21.4 |
| 1 2 0 | 5.5564 | 15.94 | 2 | 152.2 | 4.5 | 46.7 | 21.8 |
| 1 0 −2 | 5.5561 | 15.94 | 2 | 155.0 | 4.7 | 44.0 | 19.3 |
| 0 1 −2 | 5.1984 | 17.04 | 2 | 132.0 | 3.0 | 11.1 | 1.1 |
| 2 1 0 | 5.1375 | 17.25 | 2 | 101.4 | 1.7 | 6.4 | 0.3 |
| 0 0 3 | 4.4832 | 19.79 | 2 | 92.8 | 1.1 | 21.2 | 2.9 |
| 0 2 −1 | 4.4669 | 19.86 | 2 | 59.7 | 0.4 | 21.3 | 2.9 |
| 2 2 1 | 4.4440 | 19.96 | 2 | 112.8 | 1.6 | 27.2 | 4.8 |
| 2 0 −1 | 4.4279 | 20.04 | 2 | 37.5 | 0.2 | 16.1 | 1.6 |
| 0 2 2 | 4.3969 | 20.18 | 2 | 224.9 | 6.1 | 20.7 | 2.7 |
| 1 2 3 | 3.7975 | 23.41 | 2 | 774.9 | 52.8 | 107.3 | 54.3 |
| −1 2 1 | 3.7776 | 23.53 | 2 | 767.0 | 51.1 | 106.7 | 53.1 |
| 2 0 2 | 3.7283 | 23.85 | 2 | 788.8 | 52.6 | 114.7 | 59.8 |
| 2 2 −2 | 3.5842 | 24.82 | 2 | 1134.4 | 100.0 | 154.1 | 100.0 |
| 2 1 3 | 3.4400 | 25.88 | 2 | 166.2 | 2.0 | 30.1 | 3.5 |
| 2 −1 1 | 3.4251 | 25.99 | 2 | 211.2 | 3.1 | 42.3 | 6.9 |
| 0 1 4 | 3.3640 | 26.47 | 2 | 646.0 | 28.3 | 73.1 | 19.9 |
| 0 3 0 | 3.3502 | 26.59 | 2 | 641.4 | 27.7 | 72.1 | 19.2 |
| 2 3 2 | 3.3474 | 26.61 | 2 | 704.8 | 33.3 | 82.1 | 24.8 |
| −2 1 2 | 3.3337 | 26.72 | 2 | 708.1 | 33.4 | 81.9 | 24.5 |
| 1 −1 3 | 3.3237 | 26.80 | 2 | 676.4 | 30.2 | 75.5 | 20.7 |
| 3 1 1 | 3.2918 | 27.07 | 2 | 639.8 | 26.5 | 69.2 | 17.1 |
| 1 2 −3 | 3.2454 | 27.46 | 2 | 216.5 | 2.9 | 22.9 | 1.8 |
| 3 2 −1 | 3.2156 | 27.72 | 2 | 194.8 | 2.3 | 19.1 | 1.2 |
| 1 0 4 | 3.1146 | 28.64 | 2 | 182.9 | 1.9 | 41.1 | 5.4 |
| 3 2 2 | 3.0883 | 28.89 | 2 | 74.4 | 0.3 | 27.6 | 2.4 |
| 3 0 0 | 3.0775 | 28.99 | 2 | 82.6 | 0.4 | 24.5 | 1.9 |
| 1 1 −4 | 3.0472 | 29.29 | 2 | 230.9 | 2.9 | 45.8 | 6.4 |
| 1 3 −2 | 3.0421 | 29.34 | 2 | 153.8 | 1.3 | 33.4 | 3.4 |
| 3 3 0 | 3.0226 | 29.53 | 2 | 114.4 | 0.7 | 24.2 | 1.8 |
| 3 1 −2 | 3.0175 | 29.58 | 2 | 228.9 | 2.8 | 49.4 | 7.4 |
| 2 −2 0 | 2.8352 | 31.53 | 2 | 213.4 | 2.1 | 21.7 | 1.3 |
| 2 4 0 | 2.7782 | 32.19 | 2 | 329.4 | 4.8 | 35.1 | 3.2 |
| 2 0 −4 | 2.7781 | 32.20 | 2 | 325.8 | 4.7 | 34.5 | 3.1 |
| 1 3 4 | 2.7336 | 32.73 | 2 | 201.6 | 1.8 | 47.6 | 5.7 |
| −1 3 2 | 2.7225 | 32.87 | 2 | 150.6 | 1.0 | 35.4 | 3.1 |
| 1 4 2 | 2.7132 | 32.99 | 2 | 264.7 | 3.0 | 55.9 | 7.7 |
| −1 2 4 | 2.7132 | 32.99 | 2 | 100.6 | 0.4 | 31.3 | 2.4 |
| −3 1 1 | 2.6284 | 34.08 | 2 | 197.2 | 1.5 | 21.4 | 1.1 |
| 1 0 −5 | 2.6143 | 34.27 | 2 | 481.3 | 9.0 | 71.4 | 11.7 |
| 1 4 −1 | 2.6079 | 34.36 | 2 | 477.1 | 8.8 | 71.2 | 11.5 |
| 0 2 −4 | 2.5992 | 34.48 | 2 | 538.6 | 11.2 | 84.3 | 16.1 |
| 3 4 1 | 2.5988 | 34.48 | 2 | 525.1 | 10.6 | 77.5 | 13.6 |
| 3 0 −3 | 2.5923 | 34.57 | 2 | 521.6 | 10.4 | 77.8 | 13.6 |
| 4 2 0 | 2.5688 | 34.90 | 2 | 481.8 | 8.7 | 72.5 | 11.6 |
| 0 4 1 | 2.5488 | 35.18 | 2 | 153.2 | 0.9 | 31.2 | 2.1 |
| 0 1 −5 | 2.4954 | 35.96 | 2 | 220.2 | 1.7 | 44.2 | 4.1 |
| 4 1 −1 | 2.4629 | 36.45 | 2 | 201.6 | 1.4 | 45.8 | 4.3 |
| 4 1 2 | 2.3398 | 38.44 | 2 | 209.9 | 1.3 | 29.0 | 1.6 |
| 2 3 5 | 2.3111 | 38.94 | 2 | 97.7 | 0.3 | 34.9 | 2.2 |
| 3 4 −2 | 2.3059 | 39.03 | 2 | 240.4 | 1.7 | 59.5 | 6.4 |
| 3 2 −4 | 2.3058 | 39.03 | 2 | 60.1 | 0.1 | 32.2 | 1.9 |
| 2 0 5 | 2.2799 | 39.49 | 2 | 55.3 | 0.1 | 34.6 | 2.1 |
| 2 −2 3 | 2.2734 | 39.61 | 2 | 184.0 | 1.0 | 48.7 | 4.2 |
| 4 2 3 | 2.2644 | 39.78 | 2 | 122.2 | 0.4 | 41.1 | 2.9 |
| 4 0 1 | 2.2580 | 39.89 | 2 | 136.9 | 0.5 | 41.3 | 3.0 |
| 0 4 4 | 2.1985 | 41.02 | 2 | 1250.7 | 41.0 | 208.5 | 71.7 |
| 1 −4 0 | 2.1927 | 41.13 | 2 | 199.1 | 1.0 | 42.9 | 3.0 |
| −1 1 6 | 2.1781 | 41.42 | 2 | 177.5 | 0.8 | 44.2 | 3.2 |
| 1 5 0 | 2.1725 | 41.53 | 2 | 136.5 | 0.5 | 30.9 | 1.5 |
| 3 2 5 | 2.1693 | 41.60 | 2 | 1210.6 | 37.3 | 201.4 | 65.4 |
| 3 5 2 | 2.1691 | 41.60 | 2 | 121.3 | 0.4 | 35.3 | 2.0 |
| −3 1 4 | 2.1635 | 41.72 | 2 | 138.5 | 0.5 | 37.7 | 2.3 |
| 3 −2 1 | 2.1582 | 41.82 | 2 | 1203.7 | 36.4 | 201.2 | 64.6 |
| 5 2 1 | 2.0313 | 44.57 | 2 | 303.5 | 2.0 | 37.6 | 2.0 |
| 2 1 −6 | 2.0279 | 44.65 | 2 | 956.1 | 19.8 | 164.1 | 38.3 |
| 2 5 −2 | 2.0249 | 44.72 | 2 | 950.3 | 19.5 | 164.0 | 38.1 |
| 1 3 −5 | 2.0226 | 44.77 | 2 | 925.6 | 18.5 | 153.3 | 33.3 |
| 4 5 0 | 2.0170 | 44.90 | 2 | 946.6 | 19.2 | 157.9 | 35.1 |
| 4 1 −4 | 2.0139 | 44.98 | 2 | 953.3 | 19.4 | 158.3 | 35.2 |
| 5 3 −1 | 2.0011 | 45.28 | 2 | 930.6 | 18.2 | 158.3 | 34.8 |
| 1 2 −6 | 1.9725 | 45.97 | 2 | 144.4 | 0.4 | 35.9 | 1.7 |
| 0 1 7 | 1.9488 | 46.57 | 2 | 177.1 | 0.6 | 35.9 | 1.7 |
| −4 1 3 | 1.9279 | 47.10 | 2 | 154.4 | 0.5 | 35.3 | 1.6 |
| 2 4 6 | 1.8987 | 47.87 | 2 | 565.6 | 5.9 | 100.6 | 12.8 |
| −2 4 2 | 1.8888 | 48.14 | 2 | 568.0 | 5.9 | 99.8 | 12.4 |
| 2 6 2 | 1.8741 | 48.54 | 2 | 813.5 | 11.9 | 134.6 | 22.3 |
| −2 2 6 | 1.8740 | 48.54 | 2 | 820.8 | 12.1 | 133.8 | 22.1 |
| 1 0 7 | 1.8644 | 48.81 | 2 | 800.7 | 11.4 | 131.0 | 21.0 |
| 4 0 4 | 1.8641 | 48.81 | 2 | 519.1 | 4.8 | 86.8 | 9.2 |
| 1 −4 3 | 1.8573 | 49.01 | 2 | 791.8 | 11.0 | 130.5 | 20.7 |
| 3 6 0 | 1.8521 | 49.15 | 2 | 182.1 | 0.6 | 44.7 | 2.4 |
| 3 0 −6 | 1.8520 | 49.15 | 2 | 187.4 | 0.6 | 50.0 | 3.0 |
| 5 4 3 | 1.8475 | 49.28 | 2 | 794.5 | 10.9 | 134.6 | 21.8 |
| 2 2 7 | 1.8419 | 49.44 | 2 | 110.6 | 0.2 | 38.1 | 1.7 |
| 5 0 −1 | 1.8406 | 49.48 | 2 | 790.2 | 10.7 | 133.2 | 21.2 |
| 1 3 7 | 1.8382 | 49.55 | 2 | 501.2 | 4.3 | 66.5 | 5.3 |
| 4 4 5 | 1.8338 | 49.68 | 2 | 195.1 | 0.6 | 50.7 | 3.0 |
| 3 5 5 | 1.8327 | 49.71 | 2 | 465.2 | 3.7 | 58.9 | 4.1 |
| 2 −4 1 | 1.8318 | 49.74 | 2 | 158.4 | 0.4 | 47.3 | 2.7 |
| −1 5 1 | 1.8292 | 49.81 | 2 | 483.7 | 4.0 | 64.8 | 5.0 |
| 4 1 5 | 1.8258 | 49.91 | 2 | 102.6 | 0.2 | 37.5 | 1.7 |
| −3 3 3 | 1.8237 | 49.97 | 2 | 467.4 | 3.7 | 60.7 | 4.3 |
| 4 −1 3 | 1.8214 | 50.04 | 2 | 115.7 | 0.2 | 38.0 | 1.7 |
| 3 −1 5 | 1.8093 | 50.39 | 2 | 437.5 | 3.2 | 63.6 | 4.7 |
| 5 1 3 | 1.7990 | 50.71 | 2 | 479.1 | 3.7 | 67.5 | 5.2 |
| 4 4 −4 | 1.7921 | 50.91 | 2 | 379.3 | 2.3 | 15.2 | 0.3 |
| 3 5 −4 | 1.7132 | 53.44 | 2 | 234.5 | 0.8 | 50.1 | 2.6 |
| 1 6 4 | 1.7081 | 53.61 | 2 | 188.9 | 0.5 | 51.2 | 2.7 |
| 5 5 −2 | 1.7053 | 53.71 | 2 | 209.5 | 0.6 | 48.2 | 2.4 |
| 0 2 −7 | 1.7015 | 53.84 | 2 | 194.3 | 0.5 | 50.5 | 2.7 |
| 0 2 8 | 1.6820 | 54.51 | 2 | 412.2 | 2.3 | 75.6 | 5.8 |
| 6 2 −1 | 1.6796 | 54.60 | 2 | 161.6 | 0.4 | 47.5 | 2.3 |
| 0 6 0 | 1.6751 | 54.75 | 2 | 400.2 | 2.2 | 72.9 | 5.4 |
| 4 6 4 | 1.6737 | 54.80 | 2 | 350.7 | 1.7 | 61.2 | 3.8 |
| −4 2 4 | 1.6668 | 55.05 | 2 | 368.3 | 1.8 | 64.2 | 4.1 |
| 2 −2 6 | 1.6619 | 55.23 | 2 | 338.6 | 1.5 | 56.8 | 3.2 |
| 6 2 2 | 1.6459 | 55.81 | 2 | 351.5 | 1.6 | 57.6 | 3.3 |
| 2 3 −7 | 1.5965 | 57.70 | 2 | 177.7 | 0.4 | 45.5 | 1.9 |
| −2 5 3 | 1.5870 | 58.08 | 2 | 217.4 | 0.6 | 41.9 | 1.6 |
| −1 3 8 | 1.5480 | 59.69 | 2 | 204.1 | 0.5 | 47.5 | 2.0 |
| −3 3 6 | 1.5413 | 59.97 | 2 | 200.5 | 0.4 | 47.6 | 2.0 |
| −1 1 9 | 1.4909 | 62.22 | 2 | 715.8 | 5.2 | 134.7 | 15.1 |
| 0 6 −3 | 1.4890 | 62.31 | 2 | 203.3 | 0.4 | 52.9 | 2.3 |
| 1 7 −1 | 1.4861 | 62.44 | 2 | 693.2 | 4.9 | 131.1 | 14.2 |
| 5 7 3 | 1.4822 | 62.62 | 2 | 708.3 | 5.1 | 136.8 | 15.4 |
| 6 6 3 | 1.4813 | 62.66 | 2 | 196.4 | 0.4 | 52.3 | 2.2 |
| 1 −3 7 | 1.4783 | 62.81 | 2 | 684.0 | 4.7 | 135.9 | 15.1 |
| −5 1 5 | 1.4774 | 62.85 | 2 | 709.5 | 5.0 | 137.3 | 15.4 |
| 7 3 1 | 1.4614 | 63.62 | 2 | 696.6 | 4.7 | 136.3 | 14.9 |
| 0 3 9 | 1.4594 | 63.71 | 2 | 209.1 | 0.4 | 48.8 | 1.9 |
| −4 3 5 | 1.4484 | 64.26 | 2 | 210.8 | 0.4 | 51.0 | 2.1 |
| 1 6 7 | 1.4398 | 64.69 | 2 | 427.2 | 1.7 | 81.5 | 5.2 |
| −1 6 5 | 1.4365 | 64.86 | 2 | 411.3 | 1.6 | 79.3 | 4.9 |
| 4 4 8 | 1.4260 | 65.39 | 2 | 401.7 | 1.5 | 75.8 | 4.4 |
| 2 7 −3 | 1.4181 | 65.80 | 2 | 209.6 | 0.4 | 48.7 | 1.8 |
| 4 −4 0 | 1.4176 | 65.83 | 2 | 388.0 | 1.4 | 73.4 | 4.1 |
| 3 8 2 | 1.4165 | 65.89 | 2 | 209.4 | 0.4 | 56.0 | 2.4 |
| 5 6 −4 | 1.4150 | 65.96 | 2 | 239.1 | 0.5 | 54.9 | 2.3 |
| 5 2 7 | 1.4149 | 65.97 | 2 | 412.1 | 1.5 | 89.0 | 6.0 |
| 0 5 8 | 1.4122 | 66.11 | 2 | 372.1 | 1.2 | 55.1 | 2.3 |
| 2 7 6 | 1.4110 | 66.18 | 2 | 399.7 | 1.4 | 62.4 | 3.0 |
| 4 6 7 | 1.4097 | 66.24 | 2 | 167.5 | 0.3 | 45.2 | 1.6 |
| 5 −2 3 | 1.4097 | 66.24 | 2 | 409.5 | 1.5 | 88.0 | 5.9 |
| 0 7 4 | 1.4091 | 66.28 | 2 | 366.1 | 1.2 | 53.1 | 2.1 |
| −2 5 6 | 1.4079 | 66.34 | 2 | 408.2 | 1.5 | 62.4 | 3.0 |
| −2 6 1 | 1.4058 | 66.45 | 2 | 191.5 | 0.3 | 48.8 | 1.8 |
| 3 3 9 | 1.4011 | 66.71 | 2 | 352.1 | 1.1 | 55.7 | 2.3 |
| 5 5 7 | 1.3962 | 66.97 | 2 | 378.9 | 1.3 | 59.1 | 2.6 |
| 3 −5 1 | 1.3931 | 67.14 | 2 | 340.1 | 1.0 | 54.2 | 2.2 |
| 4 1 8 | 1.3911 | 67.25 | 2 | 350.3 | 1.1 | 50.7 | 1.9 |
| −5 3 1 | 1.3883 | 67.40 | 2 | 378.9 | 1.2 | 59.4 | 2.6 |
| 4 −3 4 | 1.3862 | 67.52 | 2 | 338.0 | 1.0 | 48.1 | 1.7 |
| 6 3 6 | 1.3852 | 67.57 | 2 | 351.9 | 1.1 | 51.4 | 2.0 |
| 6 −1 2 | 1.3803 | 67.84 | 2 | 354.4 | 1.1 | 52.7 | 2.0 |
| 4 3 −8 | 1.3439 | 69.94 | 2 | 617.3 | 3.0 | 125.4 | 11.1 |
| 3 5 −7 | 1.3435 | 69.97 | 2 | 584.2 | 2.7 | 119.9 | 10.1 |
| 4 7 −4 | 1.3431 | 69.99 | 2 | 607.3 | 2.9 | 124.3 | 10.9 |

### Limits

As a test, six supercells were drawn from the harmonic phonons' own distribution of displacements, with zero-point motion. This is the rms force that the harmonic constants miss in them, as a share of the whole, at the first of 100, 300 and 600 K where it passes 40%. A large share need not shift an element's mean frequency much.

| T (K) | All atoms of S764 | Na | Cu | Zn | Ag | I |
| --- | --- | --- | --- | --- | --- | --- |
| 300 | 37% | 42% | 51% | 31% | 46% | 34% |
| 600 | 52% | 68% | 65% | 42% | 63% | 47% |

Texture, absorption, anomalous scattering and diffuse scattering are left out. In S764 52% of the rms force at 600 K isn't harmonic, so its values at that temperature and above are rough. For Cu in S764 51% of the rms force isn't harmonic at 300 K, so that element's motion is rough from there. No separate long-range electric term is added to the phonons, so the splitting of longitudinal from transverse optical modes is missing at Γ and rough near it.
